# Simulated properties of Rb3Er2Cl3O12, polymorph S5

The nominal charges in Rb3Er2Cl3O12 are Rb +1, Er +3, Cl +5 and O -2. A structure search gave the polymorphs and their orderings their names. “The learned potential” is the interatomic potential of that search. Our DFT code, like VASP, is a plane-wave DFT code. r²SCAN+EpsX is a hybrid whose share of exact exchange is set by the crystal's calculated ε∞. These logs supplement a report on the compound, whose other calculations supply the inputs that aren't derived here.

S5, an ordered state, as relaxed in r²SCAN+rVV10 with no U, in fractional coordinates:
P1; a 6.224, b 6.256, c 20.366, α 91.3, β 93.4, γ 90.3
Rb 0.429 0.222 0.639
Rb 0.949 0.242 0.808
Rb 0.012 0.695 0.147
Rb 0.954 0.723 0.640
Rb 0.569 0.192 0.149
Rb 0.496 0.739 0.811
Er 0.972 0.740 0.940
Er 0.543 0.688 0.016
Er 0.982 0.197 0.017
Er 0.531 0.230 0.938
Cl 0.456 0.723 0.651
Cl 0.075 0.196 0.150
Cl 0.929 0.223 0.645
Cl 0.508 0.694 0.151
Cl 0.443 0.236 0.803
Cl 0.999 0.739 0.803
O 0.182 0.524 0.013
O 0.674 0.567 0.925
O 0.184 0.415 0.946
O 0.861 0.458 0.334
O 0.823 0.457 0.275
O 0.677 0.350 0.031
O 0.684 0.728 0.505
O 0.183 0.476 0.456
O 0.363 0.214 0.293
O 0.177 0.967 0.514
O 0.175 0.475 0.515
O 0.246 0.714 0.292
O 0.328 0.010 0.008
O 0.833 0.074 0.925
O 0.334 0.901 0.941
O 0.820 0.957 0.275
O 0.860 0.970 0.334
O 0.843 0.857 0.031
O 0.184 0.963 0.454
O 0.766 0.221 0.466
O 0.414 0.716 0.325
O 0.695 0.720 0.446
O 0.600 0.227 0.493
O 0.402 0.218 0.352
Rb has 2 or 3 O at 2.74–3.39 Å (uncounted ones from 3.29); Er has 6 O at 2.15–2.47 Å; O–O contacts of 1.21–1.51 Å.
By those neighbours, the Rb polyhedra share corners with one another and form isolated groups and chains; the Er polyhedra share corners and edges with one another and form sheets; no two Cl share an anion. All the bonds between cations and anions together form isolated groups, chains and sheets.

A calculation below may use another cell or other axes, or relax the structure again.

## Magnetism of Rb3Er2Cl3O12, polymorph S5

These runs look for the magnetic ground state. They fix a Hubbard U, try several fillings of the open shells, and go on to compare spin orders where there are any to compare.

Starting structure, polymorph S5, as r²SCAN+rVV10 relaxed it
atoms  volume (Å³ an atom)
40     19.784

Our DFT code, linear response in r²SCAN+U, polymorph S5, in a first state, with U in = Er 4.0 eV, cell repeated 2×1×1
Crystal: 80 atoms, lattice volume = 1582.704 Å³
The response gave no U.

Our DFT code, linear response in r²SCAN+U, polymorph S5, in the lowest state of the search below, with U in = Er 4.0 eV, cell repeated 2×1×1
Crystal: 80 atoms, lattice volume = 1582.704 Å³
The response gave no U.

U by element, polymorph S5. The U used comes from the state before the last search, as the mean over that element's sites, and the last column is how far it moves when recalculated in that search's lowest state
element  U used (eV)  from                           change (eV)
Er       4.0          not calculated: a trial value  no usable value

Occupation-matrix control in r²SCAN+U, polymorph S5, Er with 11 electrons: 62 of 63 starts converged (its two orbital bases give 63 distinct high-spin fillings), and the lowest 10 are listed.

start                                                                        above lowest (eV an ion)  gap (eV)  moments (μB)
↑ x3 y3 z3 x(y2-z2) y(z2-x2) z(x2-y2) xyz, ↓ x3 y3 x(y2-z2) y(z2-x2)         0.0000                    0.09      O |m| 0.00 to 0.57 Er |m| 2.96 to 2.96
↑ x3 y3 z3 x(y2-z2) y(z2-x2) z(x2-y2) xyz, ↓ z3 x(y2-z2) y(z2-x2) xyz        0.0047                    0.07      O |m| 0.00 to 0.58 Er |m| 2.96 to 2.96
↑ z3 xz2 yz2 z(x2-y2) xyz x(x2-3y2) y(3x2-y2), ↓ z3 xz2 x(x2-3y2) y(3x2-y2)  0.0049                    0.07      O |m| 0.00 to 0.58 Er |m| 2.96 to 2.96
↑ z3 xz2 yz2 z(x2-y2) xyz x(x2-3y2) y(3x2-y2), ↓ xz2 z(x2-y2) xyz y(3x2-y2)  0.0073                    0.07      O |m| 0.00 to 0.58 Er |m| 2.96 to 2.96
↑ x3 y3 z3 x(y2-z2) y(z2-x2) z(x2-y2) xyz, ↓ x3 y3 z3 xyz                    0.0081                    0.07      O |m| 0.00 to 0.58 Er |m| 2.96 to 2.96
↑ x3 y3 z3 x(y2-z2) y(z2-x2) z(x2-y2) xyz, ↓ x3 x(y2-z2) y(z2-x2) xyz        0.0084                    0.06      O |m| 0.00 to 0.58 Er |m| 2.96 to 2.96
↑ x3 y3 z3 x(y2-z2) y(z2-x2) z(x2-y2) xyz, ↓ y3 z3 x(y2-z2) y(z2-x2)         0.0087                    0.08      O |m| 0.00 to 0.58 Er |m| 2.96 to 2.96
↑ x3 y3 z3 x(y2-z2) y(z2-x2) z(x2-y2) xyz, ↓ x3 y3 y(z2-x2) z(x2-y2)         0.0093                    0.07      O |m| 0.00 to 0.58 Er |m| 2.96 to 2.96
↑ z3 xz2 yz2 z(x2-y2) xyz x(x2-3y2) y(3x2-y2), ↓ xz2 yz2 z(x2-y2) x(x2-3y2)  0.0102                    0.08      O |m| 0.00 to 0.58 Er |m| 2.96 to 2.96
↑ z3 xz2 yz2 z(x2-y2) xyz x(x2-3y2) y(3x2-y2), ↓ z3 z(x2-y2) xyz x(x2-3y2)   0.0115                    0.07      O |m| 0.00 to 0.58 Er |m| 2.96 to 2.96

The routes to the ground state at that U, polymorph S5. Each is named for its start, which the run is free to leave. The fillings tried have the nominal charge's count of electrons, or one within an electron of it. Where none of them beat the state that the search began with, an element's lowest filling is that state's
route                          E (eV)         gap (eV)  moments (μB)
lowest of all                  -88211.3628    0.091     O |m| 0.00 to 0.57 Er +2.96,+2.96,+2.96,+2.96
each element's lowest filling  -88211.26769   0.041     O |m| 0.01 to 0.58 Er +2.96,+2.96,+2.96,+2.96
Our code's search              -88211.31465   0.073     O |m| 0.00 to 0.58 Er +2.96,+2.96,+2.96,+2.96
U-ramping                      not converged            none

Unlike fillings after relaxation of the cell and atoms in r²SCAN+U+D4, polymorph S5. The spin orders are calculated on filling 1
state                      atoms  volume (Å³ an atom)  space group  E (eV)        gap (eV)  moments (μB)
filling 1                  40     20.227               P1           -88213.37363  0.087     O |m| 0.00 to 0.57 Er +2.96,+2.96,+2.96,+2.96
filling 2 (stopped short)  40     19.784               P1           -88213.22707  0.027     O |m| 0.00 to 0.59 Er +2.96,+2.96,+2.96,+2.96

The primitive cell to which the supercells and wavevectors below refer, and its spins, polymorph S5
a =   6.2714  -0.0047  -0.0412  (Å; length 6.272)
b =  -0.0243   6.2863  -0.0635  (Å; length 6.287)
c =  -1.3424  -0.6734  20.5378  (Å; length 20.593)
element  fractional position   moment (μB)
O        0.8545 0.4495 0.3347  -0.56
O        0.6411 0.7432 0.4984  +0.57
O        0.2080 0.5010 0.4559  +0.57
O        0.3950 0.2088 0.2920  +0.57
O        0.1718 0.9528 0.5111  +0.57
O        0.2576 0.6886 0.3017  +0.57
O        0.8425 0.9662 0.2763  +0.56
O        0.7595 0.2274 0.4629  -0.57
Er       0.9643 0.7372 0.9391  +2.96
Er       0.5416 0.6929 0.0158  +2.96
Er       0.9809 0.1992 0.0164  +2.96
Er       0.5269 0.2314 0.9382  +2.96

Collinear spin orders in r²SCAN+U, polymorph S5, with the occupation matrices held (which in tests changed such energies by up to about a third), with each oxygen molecule as one spin at its centre: the lowest 14 of 37, each against parallel spins in its own supercell (rows of the matrix on the primitive cell)
supercell    spins                     above parallel (meV a primitive cell)  gap (eV)
100/011/002  udududduduuddududuudduud  -433.058                               0.11
100/011/002  udduduuduuuudddududduuuu  -420.893                               0.05
100/010/001  ududduduuudd              -85.063                                0.20
100/010/001  udddudduduud              -81.510                                0.14
100/010/001  uudduddddddd              -72.654                                0.11
100/010/001  uduuddduduud              -61.791                                0.11
100/010/001  udddduuuuddu              -49.017                                0.05
100/010/001  ududduuuduud              -48.726                                0.04
100/010/001  uudududduudd              -45.750                                0.09
100/010/001  duduuuuuuddu              -43.120                                0.04
100/010/001  uuudduuddddd              -42.822                                0.05
100/010/001  uuuddddudddd              -36.697                                0.04
100/010/001  uudddduduuuu              -20.016                                0.05
100/010/001  uudududuuudd              -12.170                                0.05
in some unmarked rows a spin has nearly vanished, in that run or in its supercell's parallel start, so their energies don't compare spin orders alone

The order that is called the lowest from here on, polymorph S5
udududduduuddududuudduud in 100/011/002
By total energy a primitive cell, a run in another supercell lies below it, because the two supercells' parallel starts differ by more than its lead over that run. That can come from their k-meshes, or from a parallel start trapped in a higher state, which would flatter its supercell's orders, so this order may not be the lowest.

Orders of polymorph S5 that are left out of that ranking and of the fit
supercell    spins                     above parallel (meV a primitive cell)  why
101/010/002  uuuuuddududuuuududduuudd  -539.209                               It lies far off the others' fit, as when an f shell's orbitals turn.

Heisenberg fit, E = −Σ J s·s′ over pairs of unit spins within 10.25 Å, polymorph S5: 32 orders, rms energy 233.984 meV, rms miss of an order that is left out 227.407 meV
pair   distance (Å)  pairs a cell  J (meV)         error (meV)
Er–Er  3.18–3.25     4             not determined
Er–Er  3.80–3.90     4             not determined
Er–Er  4.15–4.20     4             not determined
Er–Er  4.68–4.76     4             not determined
Er–Er  6.27–6.29     8             not determined
Er–Er  6.75–6.79     2             not determined
Er–Er  7.03–7.18     6             not determined
Er–Er  7.29–7.34     6             not determined
Er–Er  7.61–7.68     2             not determined
Er–Er  8.86–8.90     8             not determined
Er–Er  9.15–9.26     4             not determined
Er–Er  9.54–9.56     4             not determined
Er–Er  9.80–9.95     8             not determined
Er–Er  10.01–10.12   4             not determined
Er–O   6.23–6.37     5             not determined
Er–O   6.65–6.65     1             not determined
Er–O   7.05–7.22     4             not determined
Er–O   7.43–7.61     3             not determined
Er–O   7.67–7.86     7             not determined
Er–O   7.89–8.01     6             not determined
Er–O   8.13–8.26     2             not determined
Er–O   8.37–8.37     1             not determined
Er–O   8.58–8.70     5             not determined
Er–O   8.84–8.92     6             not determined
Er–O   9.05–9.24     11            not determined
Er–O   9.29–9.44     4             not determined
Er–O   9.50–9.69     10            not determined
Er–O   9.75–9.94     14            not determined
Er–O   9.97–10.13    10            not determined
Er–O   10.17–10.21   3             not determined
O–O    2.98–3.12     5             not determined
O–O    3.18–3.32     5             not determined
O–O    3.40–3.59     11            not determined
O–O    3.63–3.83     4             not determined
O–O    3.91–4.11     11            not determined
O–O    4.71–4.74     2             not determined
O–O    4.97–5.01     3             not determined
O–O    5.19–5.21     3             not determined
O–O    5.41–5.61     8             not determined
O–O    5.65–5.83     11            not determined
O–O    5.87–6.04     8             not determined
O–O    6.07–6.27     12            not determined
O–O    6.28–6.46     17            not determined
O–O    6.50–6.69     6             not determined
O–O    6.73–6.92     3             not determined
O–O    6.97–7.16     9             not determined
O–O    7.27–7.43     9             not determined
O–O    7.49–7.64     5             not determined
O–O    7.75–7.82     4             not determined
O–O    8.17–8.34     6             not determined
O–O    8.39–8.56     21            not determined
O–O    8.59–8.77     13            not determined
O–O    8.81–8.98     21            not determined
O–O    9.02–9.04     2             not determined
O–O    9.26–9.41     11            not determined
O–O    9.46–9.65     21            not determined
O–O    9.70–9.88     8             not determined
O–O    9.97–10.17    9             not determined
O–O    10.18–10.21   2             not determined
a spin had nearly vanished in some of the runs that this fit was given, which can distort the couplings

Our DFT code, HSE06, polymorph S5, the lowest order, run in supercell 100/011/002
Crystal: 80 atoms, lattice volume = 1618.122 Å³
Magnetization: 4.0000 μB (330.0000 up, 326.0000 down)
Absolute magnetization: 57.0622 μB (∫|ρ↑−ρ↓|, with the PAW one-centre terms)
E sigma→0 (E₀):  -176114.494413 eV

Our DFT code, HSE06, polymorph S5, a rival (udduduuduuuudddududduuuu in 100/011/002), run in supercell 100/011/002
Crystal: 80 atoms, lattice volume = 1618.122 Å³
Magnetization: 18.0000 μB (337.0000 up, 319.0000 down)
Absolute magnetization: 56.3029 μB (∫|ρ↑−ρ↓|, with the PAW one-centre terms)
E sigma→0 (E₀):  -176114.153105 eV

That rival above the lowest order, polymorph S5. It is the closest among the orders that fit one supercell with the lowest, kept their moments before the hybrid and differ from it in the fitted pairs' alignments. The hybrid's difference is rounded to a hundredth of a meV
functional  meV a primitive cell
r²SCAN+U    12.165
HSE06       170.650
in the hybrid's run of the lowest order and of the rival, some moments turned over or changed size, so its difference can't be relied on to rank these two orders

No Monte Carlo for polymorph S5, as the fit doesn't determine the couplings: it misses an order that is left out by over two fifths of the rms energy
range of the orders' energies, a spin, over k_B (K): 886
a spin had nearly vanished in some of the runs, so this range can include the cost of losing it, and not only that of turning spins

The lowest order after its own relaxation in r²SCAN+U+D4, polymorph S5. A supercell has its own k-mesh, so this energy doesn't compare with the primitive cell's
state         atoms  volume (Å³ an atom)  space group  E (eV)         gap (eV)  moments (μB)
lowest order  80     20.356               P1           -176426.80214  0.163     O |m| 0.00 to 0.57 Er -2.96,+2.96,+2.96,-2.96,-2.96,+2.96,+2.96,-2.96



Our DFT code, the run with spin–orbit coupling, polymorph S5. Fully relativistic potentials give this energy a zero of its own.
r²SCAN+U gives a shell that isn't half full too little orbital moment, in an f shell by several times, so its orbital and total moments here are unreliable
Magnetization: |M| = 1.9935 μB,  M = (-1.9935, -0.0020, +0.0009) μB
E sigma→0 (E₀):  -176192.452591 eV
--- Hubbard shell moments (per corrected site; Tr N in electrons; μ in μ_B) ---
  shell 0 (Er): Tr N=10.9992  μ_S=(-2.9021, +0.0001, +0.0001)  μ_L=(-0.9780, +0.0019, +0.0027)  μ=(-3.8802, +0.0021, +0.0028)
  shell 1 (Er): Tr N=10.9991  μ_S=(+2.9022, -0.0002, -0.0001)  μ_L=(+0.9778, -0.0022, -0.0026)  μ=(+3.8800, -0.0023, -0.0027)
  shell 2 (Er): Tr N=10.9991  μ_S=(+2.9022, +0.0002, +0.0001)  μ_L=(+0.9777, +0.0025, +0.0031)  μ=(+3.8799, +0.0027, +0.0033)
  shell 3 (Er): Tr N=10.9990  μ_S=(-2.9023, -0.0002, -0.0001)  μ_L=(-0.9778, -0.0025, -0.0032)  μ=(-3.8801, -0.0026, -0.0033)
  shell 4 (Er): Tr N=10.9991  μ_S=(-2.9022, +0.0002, +0.0001)  μ_L=(-0.9778, +0.0022, +0.0027)  μ=(-3.8800, +0.0023, +0.0028)
  (the other shells' lines are left out)

Our DFT code, high-frequency dielectric tensor by linear response in HSE06, polymorph S5, and the hybrid's share of exact exchange
  2.406    0.009   -0.019
  0.009    2.377    0.010
 -0.019    0.010    2.391
3 / trace = 3 / 7.174 = 0.418
Our DFT code warned that the k-mesh looks too coarse for this response.

On the structure relaxed in r2SCAN+EpsX+D4, polymorph S5 (80 atoms, P1, 20.278 Å³ an atom). The gaps are between the points of a coarse k-mesh, and so are upper limits
method and order                E (eV)         gap (eV)  net moment (μB)  moments (μB)
r2SCAN+EpsX+D4, lowest order    -176335.53526  4.988     -4.0             O |m| 0.00 to 0.57 Er -2.98,+2.98,+2.98,-2.98,-2.98,+2.98,+2.98,-2.98
r2SCAN+EpsX+D4, parallel spins  -176332.95809  4.728     2.0              O |m| 0.00 to 0.57 Er +2.98,-0.99,-2.98,-2.98,+2.98,+2.98,-2.98,-2.98
HSE06+D4, lowest order          -176122.19296  1.566     2.0              O |m| 0.00 to 0.54 Er -2.96,+2.96,+2.96,-2.96,-2.96,+2.96,+2.96,-2.96
runs in which some moments turned over or changed size, to under a third, and which so ended in another state than they started in: that relaxation; the second row; the third row
runs in which an O₂ molecule lost its spin, a fault of convergence that leaves the energy too high and can make the gap far too small: that relaxation; the second row; the third row
runs in which an ion fell to a lower spin than it had in that relaxation, so that their energies don't compare spin orders: the second row
before its relaxations r²SCAN+U gave this order next to no gap, so these gaps come from the relaxations, from the exact exchange or from the coarse mesh

The lowest order's own cell after that relaxation, and its moments over 0.3 μB, polymorph S5. Some moments turned over or were lost in that relaxation, so this is no longer the lowest order
a =  -6.2401  -0.0004   0.0147  (Å; length 6.240)
b =  -0.0387  12.5238  -0.1740  (Å; length 12.525)
c =   1.2686  -5.5164 -20.6848  (Å; length 21.445)
element  fractional position   moment (μB)
O        0.1044 0.0658 0.6736  +0.57
O        0.1873 0.1071 0.7244  +0.57
O        0.2900 0.1059 0.4981  -0.57
O        0.8137 0.0044 0.5399  +0.57
O        0.6175 0.9742 0.7045  -0.57
O        0.8128 0.2232 0.4950  +0.57
O        0.8427 0.9647 0.4857  +0.57
O        0.7437 0.2385 0.7110  -0.57
O        0.1848 0.3495 0.7197  -0.57
O        0.1557 0.3161 0.6638  -0.57
O        0.8022 0.2575 0.5507  +0.57
O        0.6004 0.2034 0.6737  -0.57
O        0.2862 0.1200 0.5542  -0.57
O        0.5690 0.9425 0.6493  -0.57
Er       0.0342 0.9001 0.0614  -2.98
Er       0.4593 0.3414 0.9852  +2.98
Er       0.0193 0.0928 0.9845  +2.98
Er       0.4723 0.6486 0.0621  -2.98
O        0.1068 0.5664 0.6735  -0.57
O        0.1886 0.6072 0.7244  -0.57
O        0.2859 0.6081 0.4971  +0.57
O        0.8241 0.5030 0.5409  -0.57
O        0.6175 0.4741 0.7040  +0.57
O        0.8062 0.7221 0.4945  -0.57
O        0.8416 0.4650 0.4858  -0.57
O        0.7439 0.7382 0.7112  +0.57
O        0.1856 0.8497 0.7192  +0.57
O        0.1555 0.8158 0.6633  +0.57
O        0.8051 0.7575 0.5504  -0.57
O        0.2514 0.3617 0.5301  -0.57
O        0.6017 0.7033 0.6735  +0.57
O        0.2878 0.6231 0.5534  +0.57
O        0.3941 0.3670 0.4979  -0.56
O        0.5661 0.4427 0.6490  +0.57
Er       0.0341 0.4001 0.0614  -2.98
Er       0.4593 0.8414 0.9852  +2.98
Er       0.0193 0.5928 0.9845  +2.98
Er       0.4723 0.1486 0.0621  -2.98

Our DFT code, HSE06+D4, polymorph S5: the lowest order once more, with slower mixing and whole bands filled, since none of the final hybrid runs ended in it. It is on the structure that r²SCAN+U+D4 relaxed, at 500 eV and on a 2×1×1 k-mesh
Crystal: 80 atoms, lattice volume = 1628.491 Å³
Magnetization: 0.0000 μB (328.0000 up, 328.0000 down)
Absolute magnetization: 56.8601 μB (∫|ρ↑−ρ↓|, with the PAW one-centre terms)
E sigma→0 (E₀):  -176122.648360 eV
gap on that mesh (eV): 1.568
element  moment in r²SCAN+U (μB)  in HSE06 (μB)
O        +0.57                    +0.57
O        +0.56                    +0.56
O        -0.56                    -0.56
O        +0.57                    +0.56
O        -0.56                    -0.56
O        +0.56                    +0.56
O        +0.56                    +0.56
O        -0.57                    -0.57
O        -0.56                    -0.56
O        -0.57                    -0.57
O        +0.57                    +0.57
O        +0.57                    +0.57
O        -0.57                    -0.56
O        -0.57                    -0.57
O        +0.56                    +0.56
O        -0.56                    -0.56
Er       -2.96                    -2.96
Er       +2.96                    +2.96
Er       +2.96                    +2.96
Er       -2.96                    -2.96
O        -0.57                    -0.57
O        -0.56                    -0.56
O        +0.56                    +0.56
O        -0.57                    -0.56
O        +0.56                    +0.56
O        -0.56                    -0.56
O        -0.56                    -0.56
O        +0.57                    +0.57
O        +0.56                    +0.56
O        +0.57                    +0.57
O        -0.57                    -0.57
O        -0.57                    -0.57
O        +0.57                    +0.56
O        +0.57                    +0.57
O        -0.56                    -0.56
O        +0.56                    +0.56
Er       -2.96                    -2.96
Er       +2.96                    +2.96
Er       +2.96                    +2.96
Er       -2.96                    -2.96
this energy is below that of the earlier row "HSE06+D4, lowest order", so either that run had converged to an excited state, or this structure suits HSE06+D4 better than that row's does

### Limits

An order is the lowest only among the collinear ones that were tried, and on the one state of the open shells that they started from. Any temperature is for classical spins with fitted couplings. For an open f shell that isn't half filled, those leave out the shell's large anisotropy, and the temperature is no prediction.

## Powder patterns and thermal motion of polymorph S5

DFT here is VASP in r²SCAN+rVV10.

The phonons here are calculated in the learned interatomic potential that was used for the structure search.

A powder pattern is how a laboratory would recognise the phase. The lines' places follow from the cell by Bragg's law, λ = 2d sin θ, and their strengths from the structure factor F = Σ f·exp(−2π² g·U·g)·exp(2πi g·r), summed over the atoms. Here g is the reciprocal vector of length 1/d, r an atom's place, U its tensor of mean square displacements, and f its scattering strength. For X-rays f starts at the atomic number and falls with sin θ/λ, and for neutrons it's a fixed length, which doesn't grow with the atomic number. Both come from standard tables for neutral, natural atoms. The wavelength is set to λ = 1.5406 Å (copper Kα₁) throughout.

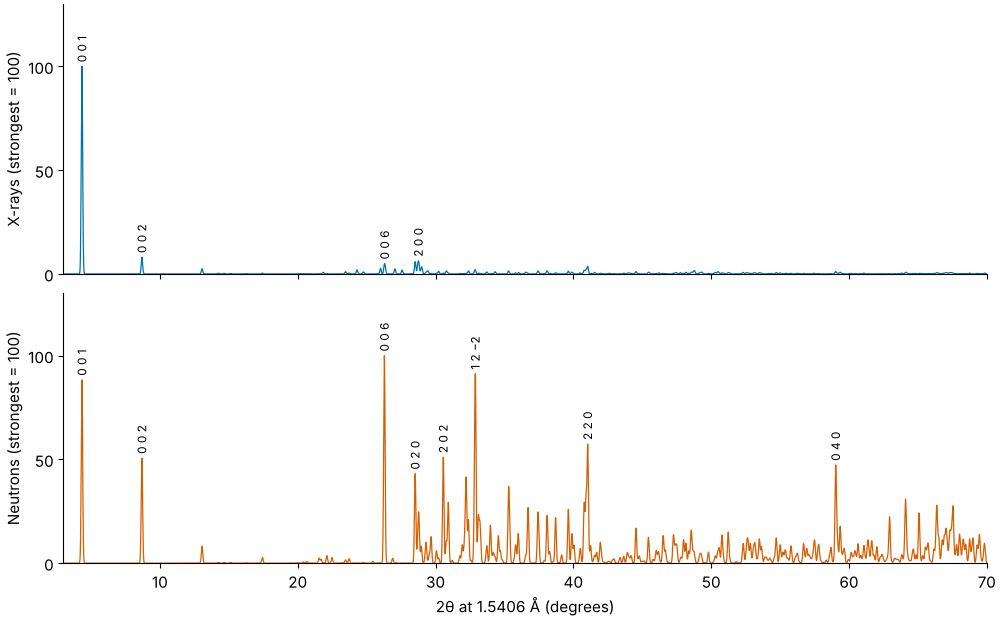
The calculated powder pattern of S5, for X-rays (top) and neutrons (bottom). Lines are given a full width of 0.12°, and some strong peaks are labelled, in the conventional cell of S5, by the reflection that adds the most at their top.

### Polymorph S5

DFT's static cell, in P1, has a = 6.224, b = 6.256 and c = 20.366 Å, with α = 91.3°, β = 93.4° and γ = 90.3°. No thermal expansion could be calculated for it, so that cell is used, and a warm sample's lines would shift.

Its harmonic phonons in the learned potential aren't all real as interpolated, so no thermal factors are applied, and the lines at high angles are too strong.

#### The strongest X-ray line, worked through

For 0 0 1, d = 20.3249 Å, so 2θ = 4.34° and sin θ/λ = 0.0246 per Å. Each element's sum is over its atoms in the calculated cell of 40, and holds their phases.

| Element | f (electrons) | Sum, real part | Imaginary part |
| --- | --- | --- | --- |
| O | 7.95 | −3.122 | 7.170 |
| Cl | 16.88 | 0.633 | −1.871 |
| Rb | 36.71 | 0.642 | −1.795 |
| Er | 67.64 | 3.845 | −0.544 |

Adding f times each sum gives |F| = 280.3 electrons. The line's strength is |F|² times the number of equivalent reflections, 2, times the Lorentz and polarisation factor (1 + cos²2θ)/(sin²θ·cos θ) = 1389.4. Neutrons have the same form without the factor 1 + cos²2θ.

#### Lines

From 2θ = 3.1° to 70°, 344 distinct reflections reach 1% of the strongest for X-rays or for neutrons. These are the 150 strongest. Reflections that overlap are listed apart.

| h k l | d (Å) | 2θ (°) | Equivalents | X-ray F (electrons) | X-ray strength (strongest = 100) | Neutron F (fm) | Neutron strength (strongest = 100) |
| --- | --- | --- | --- | --- | --- | --- | --- |
| 0 0 1 | 20.3249 | 4.34 | 2 | 280.3 | 100.0 | 23.4 | 88.2 |
| 0 0 2 | 10.1625 | 8.69 | 2 | 159.8 | 8.1 | 35.4 | 50.6 |
| 0 0 3 | 6.7750 | 13.06 | 2 | 134.5 | 2.5 | 21.4 | 8.2 |
| 0 0 6 | 3.3875 | 26.29 | 2 | 348.1 | 4.0 | 147.7 | 100.0 |
| 0 2 0 | 3.1271 | 28.52 | 2 | 465.2 | 6.0 | 104.8 | 43.1 |
| 2 0 0 | 3.1065 | 28.71 | 2 | 370.2 | 3.7 | 51.4 | 10.2 |
| 2 0 −1 | 3.0983 | 28.79 | 2 | 358.0 | 3.5 | 68.6 | 18.1 |
| 0 2 1 | 3.0802 | 28.96 | 2 | 305.1 | 2.5 | 45.8 | 8.0 |
| 2 0 1 | 3.0440 | 29.32 | 2 | 182.1 | 0.9 | 49.4 | 9.1 |
| 2 0 −2 | 3.0212 | 29.54 | 2 | 95.3 | 0.2 | 32.4 | 3.8 |
| 0 2 −2 | 3.0081 | 29.68 | 2 | 81.0 | 0.2 | 58.8 | 12.6 |
| 0 2 2 | 2.9698 | 30.07 | 2 | 125.4 | 0.4 | 40.9 | 5.9 |
| 2 0 2 | 2.9228 | 30.56 | 2 | 138.4 | 0.5 | 121.7 | 51.0 |
| 0 0 7 | 2.9036 | 30.77 | 2 | 83.0 | 0.2 | 43.5 | 6.4 |
| 2 0 −3 | 2.8893 | 30.92 | 2 | 139.5 | 0.5 | 92.9 | 29.1 |
| 1 −2 0 | 2.8001 | 31.94 | 2 | 90.8 | 0.2 | 52.3 | 8.7 |
| 1 2 0 | 2.7863 | 32.10 | 2 | 64.5 | 0.1 | 43.7 | 6.0 |
| −2 1 1 | 2.7793 | 32.18 | 2 | 59.1 | 0.1 | 38.3 | 4.6 |
| 1 2 −1 | 2.7781 | 32.20 | 2 | 58.6 | 0.1 | 64.2 | 12.9 |
| −1 2 1 | 2.7763 | 32.22 | 2 | 73.9 | 0.1 | 76.0 | 18.0 |
| 2 1 0 | 2.7754 | 32.23 | 2 | 59.3 | 0.1 | 38.4 | 4.6 |
| 2 0 3 | 2.7626 | 32.38 | 2 | 133.9 | 0.4 | 75.7 | 17.7 |
| 2 1 1 | 2.7269 | 32.82 | 2 | 84.9 | 0.1 | 59.8 | 10.8 |
| −1 1 6 | 2.7234 | 32.86 | 2 | 246.0 | 1.2 | 42.1 | 5.3 |
| 2 0 −4 | 2.7231 | 32.86 | 2 | 138.9 | 0.4 | 108.5 | 35.4 |
| 1 2 −2 | 2.7198 | 32.90 | 2 | 137.2 | 0.4 | 118.9 | 42.4 |
| −2 1 2 | 2.7196 | 32.91 | 2 | 70.8 | 0.1 | 61.0 | 11.1 |
| −1 2 2 | 2.7039 | 33.10 | 2 | 133.3 | 0.4 | 85.1 | 21.5 |
| 1 −2 2 | 2.6952 | 33.21 | 2 | 92.0 | 0.2 | 73.0 | 15.7 |
| 0 2 −4 | 2.6906 | 33.27 | 2 | 68.9 | 0.1 | 36.4 | 3.9 |
| 1 2 2 | 2.6557 | 33.72 | 2 | 62.2 | 0.1 | 47.0 | 6.3 |
| 0 2 4 | 2.6365 | 33.98 | 2 | 82.3 | 0.1 | 67.9 | 13.0 |
| 2 1 2 | 2.6355 | 33.99 | 2 | 32.2 | 0.0 | 43.1 | 5.2 |
| −1 2 3 | 2.5936 | 34.56 | 2 | 35.2 | 0.0 | 69.1 | 13.1 |
| 2 0 4 | 2.5833 | 34.70 | 2 | 20.6 | 0.0 | 39.3 | 4.2 |
| 2 0 −5 | 2.5419 | 35.28 | 2 | 92.1 | 0.1 | 42.1 | 4.7 |
| 0 0 8 | 2.5406 | 35.30 | 2 | 250.4 | 1.1 | 94.4 | 23.5 |
| 1 2 3 | 2.5355 | 35.37 | 2 | 66.8 | 0.1 | 72.3 | 13.7 |
| 0 2 −5 | 2.5062 | 35.80 | 2 | 147.3 | 0.4 | 52.6 | 7.1 |
| 1 2 −4 | 2.4928 | 36.00 | 2 | 78.3 | 0.1 | 73.1 | 13.6 |
| 1 −2 4 | 2.4459 | 36.71 | 2 | 115.6 | 0.2 | 103.9 | 26.5 |
| 2 −1 4 | 2.4018 | 37.41 | 2 | 147.4 | 0.3 | 45.9 | 5.0 |
| 2 0 5 | 2.4007 | 37.43 | 2 | 238.8 | 0.9 | 83.0 | 16.3 |
| 1 2 4 | 2.3963 | 37.50 | 2 | 56.6 | 0.0 | 49.1 | 5.7 |
| 1 1 7 | 2.3605 | 38.09 | 2 | 187.2 | 0.5 | 44.6 | 4.6 |
| 2 0 −6 | 2.3601 | 38.10 | 2 | 240.1 | 0.8 | 82.7 | 15.7 |
| 1 2 −5 | 2.3501 | 38.27 | 2 | 50.6 | 0.0 | 44.6 | 4.5 |
| 0 2 −6 | 2.3242 | 38.71 | 2 | 201.2 | 0.6 | 99.1 | 21.9 |
| 1 −2 5 | 2.2992 | 39.15 | 2 | 44.8 | 0.0 | 42.6 | 4.0 |
| 0 2 6 | 2.2721 | 39.63 | 2 | 318.5 | 1.4 | 110.0 | 25.8 |
| 0 0 9 | 2.2583 | 39.89 | 2 | 233.9 | 0.7 | 80.0 | 13.5 |
| 1 2 5 | 2.2497 | 40.05 | 2 | 40.1 | 0.0 | 63.1 | 8.3 |
| 2 0 6 | 2.2249 | 40.51 | 2 | 168.0 | 0.4 | 54.3 | 6.0 |
| 2 −2 0 | 2.2107 | 40.78 | 2 | 372.7 | 1.8 | 117.9 | 28.2 |
| −2 2 1 | 2.2039 | 40.92 | 2 | 385.9 | 1.9 | 116.0 | 27.1 |
| 2 2 −1 | 2.1980 | 41.03 | 2 | 312.1 | 1.2 | 87.4 | 15.3 |
| 2 2 0 | 2.1971 | 41.05 | 2 | 437.5 | 2.4 | 142.7 | 40.8 |
| 2 0 −7 | 2.1867 | 41.25 | 2 | 134.5 | 0.2 | 64.2 | 8.2 |
| −1 2 6 | 2.1649 | 41.69 | 2 | 24.7 | 0.0 | 44.9 | 3.9 |
| 1 −2 6 | 2.1516 | 41.96 | 2 | 51.6 | 0.0 | 54.6 | 5.8 |
| 0 0 10 | 2.0325 | 44.54 | 2 | 285.8 | 0.8 | 92.2 | 14.7 |
| 0 2 −8 | 1.9942 | 45.45 | 2 | 277.5 | 0.8 | 85.5 | 12.3 |
| 1 3 −2 | 1.9514 | 46.50 | 2 | 102.4 | 0.1 | 49.2 | 3.9 |
| 1 −3 2 | 1.9445 | 46.67 | 2 | 129.8 | 0.2 | 58.3 | 5.4 |
| 1 2 −8 | 1.9227 | 47.24 | 2 | 24.9 | 0.0 | 52.2 | 4.3 |
| 2 −2 5 | 1.9212 | 47.27 | 2 | 177.9 | 0.3 | 73.2 | 8.4 |
| 1 3 −3 | 1.9149 | 47.44 | 2 | 223.9 | 0.5 | 51.3 | 4.1 |
| 2 0 8 | 1.9120 | 47.52 | 2 | 187.1 | 0.3 | 65.7 | 6.7 |
| 2 2 −6 | 1.8940 | 48.00 | 2 | 185.9 | 0.3 | 85.2 | 11.1 |
| 2 2 5 | 1.8877 | 48.17 | 2 | 237.2 | 0.5 | 77.8 | 9.2 |
| 2 0 −9 | 1.8803 | 48.37 | 2 | 183.4 | 0.3 | 58.6 | 5.2 |
| −2 2 6 | 1.8738 | 48.55 | 2 | 256.6 | 0.6 | 94.0 | 13.2 |
| 3 1 −4 | 1.8708 | 48.63 | 2 | 246.6 | 0.5 | 54.4 | 4.4 |
| 2 −2 6 | 1.8297 | 49.80 | 2 | 102.1 | 0.1 | 58.5 | 4.9 |
| 3 −1 4 | 1.8068 | 50.47 | 2 | 228.6 | 0.4 | 53.6 | 4.0 |
| 2 2 6 | 1.7965 | 50.78 | 2 | 244.5 | 0.5 | 97.4 | 13.2 |
| 1 −3 5 | 1.7821 | 51.22 | 2 | 210.9 | 0.3 | 62.9 | 5.4 |
| −2 2 7 | 1.7814 | 51.24 | 2 | 191.9 | 0.3 | 83.6 | 9.6 |
| 3 1 −6 | 1.7466 | 52.34 | 2 | 203.0 | 0.3 | 67.5 | 6.0 |
| 3 −1 5 | 1.7393 | 52.57 | 2 | 193.0 | 0.3 | 64.5 | 5.5 |
| 2 −2 7 | 1.7372 | 52.64 | 2 | 200.1 | 0.3 | 71.5 | 6.7 |
| 1 3 −6 | 1.7354 | 52.70 | 2 | 200.0 | 0.3 | 62.6 | 5.1 |
| 3 −2 0 | 1.7316 | 52.83 | 2 | 129.2 | 0.1 | 61.4 | 4.9 |
| −3 2 1 | 1.7307 | 52.86 | 2 | 170.8 | 0.2 | 61.3 | 4.9 |
| 3 2 −1 | 1.7246 | 53.06 | 2 | 134.5 | 0.1 | 57.8 | 4.3 |
| 3 2 0 | 1.7218 | 53.15 | 2 | 114.2 | 0.1 | 62.5 | 5.0 |
| 3 −2 1 | 1.7200 | 53.21 | 2 | 87.4 | 0.1 | 55.7 | 4.0 |
| 2 2 −8 | 1.7115 | 53.50 | 2 | 234.8 | 0.4 | 77.3 | 7.6 |
| −1 3 6 | 1.7074 | 53.63 | 2 | 217.3 | 0.3 | 56.4 | 4.0 |
| 3 1 −7 | 1.6757 | 54.73 | 2 | 188.7 | 0.2 | 67.1 | 5.5 |
| 3 −1 6 | 1.6675 | 55.03 | 2 | 187.3 | 0.2 | 69.2 | 5.8 |
| −3 2 4 | 1.6578 | 55.38 | 2 | 94.8 | 0.1 | 60.5 | 4.4 |
| 2 −2 8 | 1.6466 | 55.78 | 2 | 222.2 | 0.3 | 80.5 | 7.7 |
| −1 3 7 | 1.6338 | 56.26 | 2 | 206.1 | 0.3 | 58.5 | 4.0 |
| 2 2 −9 | 1.6224 | 56.69 | 2 | 218.9 | 0.3 | 72.6 | 6.1 |
| 2 2 8 | 1.6163 | 56.93 | 2 | 132.4 | 0.1 | 73.3 | 6.2 |
| 1 3 7 | 1.6020 | 57.48 | 2 | 181.5 | 0.2 | 59.8 | 4.1 |
| −2 2 9 | 1.6007 | 57.53 | 2 | 133.9 | 0.1 | 70.2 | 5.6 |
| 3 −1 7 | 1.5940 | 57.79 | 2 | 116.4 | 0.1 | 65.4 | 4.8 |
| −2 1 11 | 1.5718 | 58.69 | 2 | 123.9 | 0.1 | 78.7 | 6.8 |
| 0 4 0 | 1.5635 | 59.03 | 2 | 396.1 | 0.9 | 191.1 | 39.9 |
| 0 4 −1 | 1.5616 | 59.11 | 2 | 32.4 | 0.0 | 90.7 | 9.0 |
| 4 0 −1 | 1.5557 | 59.36 | 2 | 315.1 | 0.5 | 125.3 | 17.0 |
| 2 0 11 | 1.5483 | 59.67 | 2 | 46.6 | 0.0 | 69.1 | 5.1 |
| 2 2 −10 | 1.5369 | 60.16 | 2 | 221.8 | 0.3 | 59.9 | 3.8 |
| 2 2 9 | 1.5312 | 60.41 | 2 | 166.7 | 0.1 | 62.2 | 4.1 |
| 2 0 −12 | 1.5255 | 60.66 | 2 | 63.2 | 0.0 | 93.3 | 9.1 |
| −2 2 10 | 1.5160 | 61.08 | 2 | 201.3 | 0.2 | 78.8 | 6.4 |
| 4 −1 0 | 1.5096 | 61.36 | 2 | 86.1 | 0.0 | 89.7 | 8.3 |
| 0 2 −12 | 1.5037 | 61.63 | 2 | 24.4 | 0.0 | 67.3 | 4.6 |
| 4 1 −2 | 1.5028 | 61.67 | 2 | 55.2 | 0.0 | 72.3 | 5.3 |
| 2 1 11 | 1.4952 | 62.02 | 2 | 101.0 | 0.1 | 75.2 | 5.7 |
| 0 2 12 | 1.4753 | 62.95 | 2 | 63.2 | 0.0 | 133.0 | 17.5 |
| 0 0 14 | 1.4518 | 64.09 | 2 | 323.4 | 0.5 | 137.3 | 18.2 |
| 2 0 12 | 1.4514 | 64.11 | 2 | 49.5 | 0.0 | 74.7 | 5.4 |
| 2 2 10 | 1.4508 | 64.14 | 2 | 205.8 | 0.2 | 80.2 | 6.2 |
| −4 1 5 | 1.4398 | 64.69 | 2 | 185.3 | 0.2 | 75.6 | 5.5 |
| 0 4 −6 | 1.4321 | 65.08 | 2 | 129.3 | 0.1 | 145.1 | 19.9 |
| 4 0 5 | 1.4231 | 65.54 | 2 | 184.3 | 0.1 | 87.7 | 7.2 |
| 4 1 4 | 1.4192 | 65.74 | 2 | 206.4 | 0.2 | 88.2 | 7.3 |
| 0 2 −13 | 1.4113 | 66.16 | 2 | 247.3 | 0.3 | 76.8 | 5.4 |
| 4 1 −6 | 1.4088 | 66.29 | 2 | 189.6 | 0.2 | 64.3 | 3.8 |
| 0 4 6 | 1.4075 | 66.36 | 2 | 314.2 | 0.4 | 154.1 | 21.8 |
| −4 1 6 | 1.4064 | 66.42 | 2 | 205.0 | 0.2 | 71.8 | 4.7 |
| 4 0 −7 | 1.4046 | 66.52 | 2 | 168.4 | 0.1 | 106.0 | 10.3 |
| 2 −2 11 | 1.3999 | 66.77 | 2 | 50.1 | 0.0 | 72.8 | 4.8 |
| −2 4 1 | 1.3974 | 66.91 | 2 | 305.4 | 0.4 | 106.2 | 10.3 |
| −4 2 1 | 1.3953 | 67.02 | 2 | 268.4 | 0.3 | 79.1 | 5.7 |
| 4 −2 0 | 1.3945 | 67.06 | 2 | 173.7 | 0.1 | 68.1 | 4.2 |
| 2 4 −1 | 1.3944 | 67.07 | 2 | 199.4 | 0.2 | 68.4 | 4.2 |
| 2 4 0 | 1.3932 | 67.13 | 2 | 309.5 | 0.4 | 78.5 | 5.6 |
| 4 2 −1 | 1.3904 | 67.28 | 2 | 258.4 | 0.3 | 68.8 | 4.3 |
| −4 2 2 | 1.3896 | 67.33 | 2 | 165.5 | 0.1 | 79.9 | 5.8 |
| −2 4 2 | 1.3882 | 67.41 | 2 | 172.1 | 0.1 | 67.6 | 4.1 |
| 4 2 0 | 1.3877 | 67.43 | 2 | 245.9 | 0.2 | 92.3 | 7.7 |
| 2 −4 2 | 1.3858 | 67.54 | 2 | 99.9 | 0.0 | 114.1 | 11.7 |
| 2 4 1 | 1.3855 | 67.56 | 2 | 235.0 | 0.2 | 113.1 | 11.5 |
| 4 0 6 | 1.3813 | 67.79 | 2 | 89.3 | 0.0 | 67.1 | 4.0 |
| 2 2 −12 | 1.3806 | 67.83 | 2 | 38.2 | 0.0 | 68.8 | 4.2 |
| 2 4 −3 | 1.3774 | 68.01 | 2 | 74.5 | 0.0 | 85.8 | 6.6 |
| 4 2 −3 | 1.3766 | 68.05 | 2 | 77.7 | 0.0 | 75.0 | 5.0 |
| −2 4 3 | 1.3728 | 68.27 | 2 | 150.4 | 0.1 | 89.4 | 7.1 |
| 2 4 2 | 1.3716 | 68.33 | 2 | 141.7 | 0.1 | 84.5 | 6.3 |
| 2 −4 3 | 1.3694 | 68.46 | 2 | 86.8 | 0.0 | 84.2 | 6.3 |
| 2 0 13 | 1.3645 | 68.74 | 2 | 267.8 | 0.3 | 96.7 | 8.2 |
| 2 4 −4 | 1.3599 | 69.00 | 2 | 96.6 | 0.0 | 103.4 | 9.3 |
| 0 0 15 | 1.3550 | 69.29 | 2 | 226.5 | 0.2 | 69.5 | 4.2 |
| 2 4 3 | 1.3522 | 69.45 | 2 | 139.8 | 0.1 | 70.0 | 4.2 |
| −2 4 4 | 1.3520 | 69.47 | 2 | 106.0 | 0.0 | 98.3 | 8.4 |
| 2 0 −14 | 1.3461 | 69.81 | 2 | 263.3 | 0.3 | 89.8 | 6.9 |

### Limits

Texture, absorption, anomalous scattering and diffuse scattering are left out. No thermal factors or expansion could be calculated for S5, since too many of its interpolated phonons in the learned potential are imaginary. The neutron pattern is the nuclei's alone, with no magnetic lines.
